# Simulated properties of CaSm5Po4P3, polymorph S1

The nominal charges in CaSm5Po4P3 are Ca +2, Sm +3, Po -2 and P -3. A structure search gave the polymorphs and their orderings their names. PET-MAD and PET-OMat are open learned potentials, and are named wherever they're used. Our DFT code, like VASP, is a plane-wave DFT code. These logs supplement a report on the compound, whose other calculations supply the inputs that aren't derived here.

S1, an ordered state, as partly relaxed in r²SCAN+rVV10 with no U, in fractional coordinates:
P1; a 4.246, b 7.286, c 25.905, α 82.0, β 90.0, γ 90.0
Ca 0.000 0.635 0.926
Ca 0.500 0.138 0.926
Sm 0.000 0.013 0.514
Sm 0.500 0.327 0.219
Sm 0.000 0.242 0.050
Sm 0.500 0.531 0.803
Sm 0.500 0.266 0.353
Sm 0.001 0.447 0.643
Sm 0.000 0.830 0.218
Sm 0.500 0.743 0.050
Sm 0.000 0.027 0.806
Sm 0.000 0.760 0.351
Po 0.500 0.035 0.137
Po 0.000 0.744 0.720
Po 0.501 0.254 0.568
Po 0.500 0.885 0.430
Po 0.000 0.534 0.137
Po 0.500 0.229 0.720
Po 0.500 0.743 0.580
Po 0.000 0.396 0.431
P 0.500 0.836 0.862
P 0.500 0.434 0.997
P 0.000 0.130 0.283
P 0.000 0.334 0.861
P 0.000 0.934 0.997
P 0.500 0.632 0.283
Ca has 6 P at 2.94–3.06 Å; Sm has 6 or 7 Po/P at 2.78–3.32 Å.
By those neighbours, the Ca polyhedra share edges with one another and form sheets; the Sm polyhedra share corners, edges and faces with one another and form sheets. All the bonds between cations and anions together form a three-dimensional network.

A calculation below may use another cell or other axes, or relax the structure again.

## Magnetism of CaSm5Po4P3, polymorph S1

These runs look for the magnetic ground state. They fix a Hubbard U, try several fillings of the open shells, and go on to compare spin orders where there are any to compare.

Starting structure, polymorph S1, from a relaxation in r²SCAN+rVV10 that didn't meet its tolerances
atoms  volume (Å³ an atom)
26     30.521

Our DFT code, linear response in r²SCAN+U, polymorph S1, in a first state, with U in = Sm 4.0 eV, cell repeated 2×1×1
Crystal: 52 atoms, lattice volume = 1587.096 Å³
The response gave no U.

Mean energy of the shell's filled levels (eV), polymorph S1, and the U at which r²SCAN+U meets HSE06: U in + (HSE06 − at U in) / (at U in + 1 − at U in)
element  measured from                       HSE06   at U in  at U in + 1  U (eV)
Sm       the mean of the filled Po p levels  -1.711  -1.572   -2.197       4.22

Our DFT code, linear response in r²SCAN+U, polymorph S1, in the lowest state of the search below, with U in = Sm 4.22 eV, cell repeated 2×1×1
Crystal: 52 atoms, lattice volume = 1587.096 Å³
The response gave no U.

Mean energy of the shell's filled levels (eV), polymorph S1, and the U at which r²SCAN+U meets HSE06: U in + (HSE06 − at U in) / (at U in + 1 − at U in)
element  measured from                       HSE06   at U in  at U in + 1  U (eV)
Sm       the mean of the filled Po p levels  -1.685  -1.69    -2.254       4.21

U by element, polymorph S1. The U used comes from the state before the last search, as the mean over that element's sites, and the last column is how far it moves when recalculated in that search's lowest state
element  U used (eV)  from              change (eV)
Sm       4.22         matched to HSE06  -0.01

Occupation-matrix control in r²SCAN+U, polymorph S1, Sm with 5 electrons: 36 of 37 starts converged (its two orbital bases give 37 distinct high-spin fillings), and the lowest 10 are listed.

start                                          above lowest (eV an ion)  gap (eV)  moments (μB)
↑ x3 y3 z3 y(z2-x2) z(x2-y2), ↓ none           0.0000                    0.00      Sm |m| 5.08 to 5.67
↑ z3 yz2 z(x2-y2) x(x2-3y2) y(3x2-y2), ↓ none  0.0032                    0.00      P |m| 0.02 to 0.13 Sm |m| 5.09 to 5.63 Po |m| 0.03 to 0.12
↑ x3 y3 z3 x(y2-z2) y(z2-x2), ↓ none           0.0032                    0.00      P |m| 0.09 to 0.13 Sm |m| 5.07 to 5.63 Po |m| 0.06 to 0.13
↑ z3 xz2 z(x2-y2) xyz y(3x2-y2), ↓ none        0.0033                    0.00      P |m| 0.08 to 0.13 Sm |m| 5.08 to 5.64 Po |m| 0.06 to 0.13
↑ x3 y3 z3 z(x2-y2) xyz, ↓ none                0.0033                    0.00      P |m| 0.08 to 0.14 Sm |m| 5.07 to 5.64 Po |m| 0.04 to 0.13
↑ x3 y3 z3 x(y2-z2) xyz, ↓ none                0.0039                    0.00      P |m| 0.09 to 0.14 Sm |m| 5.07 to 5.64 Po |m| 0.07 to 0.13
↑ x3 z3 y(z2-x2) z(x2-y2) xyz, ↓ none          0.0040                    0.00      P |m| 0.08 to 0.13 Sm |m| 5.08 to 5.64 Po |m| 0.06 to 0.14
↑ z3 xz2 yz2 z(x2-y2) y(3x2-y2), ↓ none        0.0040                    0.00      P |m| 0.08 to 0.14 Sm |m| 5.08 to 5.62 Po |m| 0.05 to 0.13
↑ xz2 yz2 z(x2-y2) xyz y(3x2-y2), ↓ none       0.0044                    0.00      P |m| 0.08 to 0.14 Sm |m| 5.08 to 5.63 Po |m| 0.06 to 0.13
↑ xz2 yz2 z(x2-y2) xyz x(x2-3y2), ↓ none       0.0045                    0.00      P |m| 0.08 to 0.14 Sm |m| 5.08 to 5.63 Po |m| 0.06 to 0.13

The routes to the ground state at that U, polymorph S1. Each is named for its start, which the run is free to leave. The fillings tried have the nominal charge's count of electrons, or one within an electron of it. Where none of them beat the state that the search began with, an element's lowest filling is that state's
route                          E (eV)         gap (eV)  moments (μB)
lowest of all                  -226047.05562  0.0       Sm |m| 5.08 to 5.67
each element's lowest filling  -226046.99168  0.0       P -0.09,-0.10,-0.14,-0.09,-0.09,-0.14 Sm |m| 5.07 to 5.63 Po -0.08,-0.08,-0.13,-0.10,-0.09,-0.10,-0.10,-0.08
Our code's search              -226038.55491  0.0       Sm |m| 0.50 to 5.65
U-ramping                      not converged            none

Unlike fillings after relaxation of the cell and atoms in r²SCAN+U+D4, polymorph S1. The spin orders are calculated on filling 2
state      atoms  volume (Å³ an atom)  space group  E (eV)         gap (eV)  moments (μB)
filling 1  26     31.697               Pm           -226054.13265  0.0       P -0.11,-0.11,-0.16,-0.09,-0.10,-0.17 Sm |m| 5.08 to 5.73 Po -0.10,-0.07,-0.16,-0.13,-0.10,-0.16,-0.13,-0.12
filling 2  26     31.66                P1           -226054.15436  0.0       P -0.10,-0.10,-0.16,-0.10,-0.10,-0.16 Sm |m| 5.08 to 5.71 Po -0.10,-0.07,-0.15,-0.12,-0.10,-0.16,-0.14,-0.12
filling 3  26     31.447               Pm           -226046.84532  0.0       P -0.04,-0.10,-0.10,-0.05,-0.09,-0.10 Sm |m| 3.01 to 5.87

The primitive cell to which the supercells and wavevectors below refer, and its spins, polymorph S1
a =   4.2832   0.0020  -0.0005  (Å; length 4.283)
b =   0.0036   7.2620   0.0259  (Å; length 7.262)
c =   0.0010   3.6726  26.4776  (Å; length 26.731)
element  fractional position   moment (μB)
Sm       0.9972 0.0048 0.5098  +5.71
Sm       0.5025 0.3316 0.2154  +5.61
Sm       0.0016 0.2462 0.0485  +5.08
Sm       0.5019 0.5356 0.8089  +5.09
Sm       0.4992 0.2678 0.3476  +5.24
Sm       0.9966 0.4352 0.6454  +5.66
Sm       0.9995 0.8328 0.2150  +5.58
Sm       0.5017 0.7460 0.0484  +5.09
Sm       0.0012 0.0302 0.8101  +5.09
Sm       0.9960 0.7633 0.3464  +5.28

The order that is called the lowest from here on, polymorph S1
uuddddudud in 100/010/001
By total energy a primitive cell, a run in another supercell lies below it, because the two supercells' parallel starts differ by more than its lead over that run. That can come from their k-meshes, or from a parallel start trapped in a higher state, which would flatter its supercell's orders, so this order may not be the lowest.

The lowest order after its own relaxation in r²SCAN+U+D4, polymorph S1
state         atoms  volume (Å³ an atom)  space group  E (eV)         gap (eV)  moments (μB)
lowest order  26     31.721               P1           -226054.27927  0.0       Sm |m| 5.10 to 5.76

The calculations on polymorph S1 stopped here
The hybrid's relaxation didn't end.

### Limits

An order is the lowest only among the collinear ones that were tried, and on the one state of the open shells that they started from. Any temperature is for classical spins with fitted couplings. For an open f shell that isn't half filled, those leave out the shell's large anisotropy, and the temperature is no prediction.

## Powder patterns and thermal motion of polymorph S1

DFT here is VASP in r²SCAN+rVV10.

The potential here is PET-MAD (pet-mad-s v1.6.0), an open one that learned r²SCAN and covers these elements. It has no spin–orbit coupling, and no bar covers that. Po is given a mass of 208.98, and the heat and damage of radioactive decay are left out.

A powder pattern is how a laboratory would recognise the phase. The lines' places follow from the cell by Bragg's law, λ = 2d sin θ, and their strengths from the structure factor F = Σ f·exp(−2π² g·U·g)·exp(2πi g·r), summed over the atoms. Here g is the reciprocal vector of length 1/d, r an atom's place, U its tensor of mean square displacements, and f its scattering strength. For X-rays f starts at the atomic number and falls with sin θ/λ, and for neutrons it's a fixed length, which doesn't grow with the atomic number. Both come from standard tables for neutral, natural atoms. The wavelength is set to λ = 1.5406 Å (copper Kα₁) throughout.

Polymorph S1's values are those of ordering S1 (Pm, 26 atoms) alone. It stands for 100% of the weight at 300 K, which is its own and that of any other orderings that weren't calculated and are assigned to it. It is periodic, so disorder among the sites isn't included.

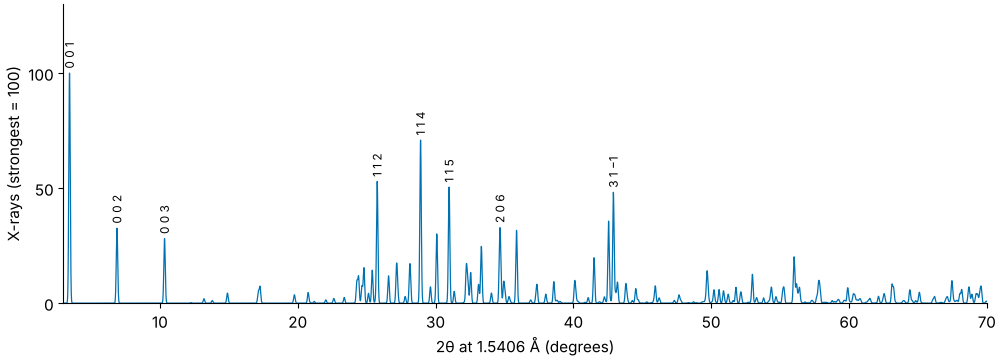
The calculated powder pattern of S1, for X-rays. Lines are given a full width of 0.12°, and some strong peaks are labelled, in the conventional cell of S1, by the reflection that adds the most at their top.

### Polymorph S1

DFT's static cell, in Pm, has a = 7.286, b = 4.246 and c = 25.905 Å, with α = 90.0°, β = 98.0° and γ = 90.0°. No thermal expansion could be calculated for it, so that cell is used, and a warm sample's lines would shift.

Its harmonic phonons in PET-MAD aren't all real as interpolated, so no thermal factors are applied, and the lines at high angles are too strong.

#### The strongest X-ray line, worked through

For 0 0 1, d = 25.6550 Å, so 2θ = 3.44° and sin θ/λ = 0.0195 per Å. Each element's sum is over its atoms in the calculated cell of 26, and holds their phases.

| Element | f (electrons) | Sum, real part | Imaginary part |
| --- | --- | --- | --- |
| P | 14.91 | 2.874 | −0.392 |
| Ca | 19.85 | 1.788 | 0.897 |
| Sm | 61.74 | 0.145 | −1.419 |
| Po | 83.76 | −2.668 | 0.501 |

Adding f times each sum gives |F| = 140.3 electrons. The line's strength is |F|² times the number of equivalent reflections, 2, times the Lorentz and polarisation factor (1 + cos²2θ)/(sin²θ·cos θ) = 2215.5.

#### Lines

From 2θ = 3.1° to 70°, 173 distinct reflections reach 1% of the strongest for X-rays. These are the 150 strongest. Reflections that overlap are listed apart.

| h k l | d (Å) | 2θ (°) | Equivalents | X-ray F (electrons) | X-ray strength (strongest = 100) |
| --- | --- | --- | --- | --- | --- |
| 0 0 1 | 25.6550 | 3.44 | 2 | 140.3 | 100.0 |
| 0 0 2 | 12.8275 | 6.89 | 2 | 160.4 | 32.6 |
| 0 0 3 | 8.5517 | 10.34 | 2 | 224.1 | 28.1 |
| 1 0 2 | 5.9461 | 14.89 | 2 | 90.9 | 2.2 |
| 1 0 −3 | 5.9352 | 14.91 | 2 | 93.5 | 2.3 |
| 1 0 3 | 5.1724 | 17.13 | 2 | 114.3 | 2.6 |
| 1 0 −4 | 5.1623 | 17.16 | 2 | 116.9 | 2.7 |
| 0 0 5 | 5.1310 | 17.27 | 2 | 188.1 | 7.0 |
| 1 0 4 | 4.4941 | 19.74 | 2 | 110.5 | 1.8 |
| 1 0 −5 | 4.4856 | 19.78 | 2 | 117.8 | 2.1 |
| 0 0 6 | 4.2758 | 20.76 | 2 | 185.1 | 4.6 |
| 0 1 2 | 4.0304 | 22.04 | 4 | 77.2 | 1.4 |
| 0 1 3 | 3.8026 | 23.37 | 4 | 108.8 | 2.5 |
| 0 0 7 | 3.6650 | 24.27 | 2 | 179.3 | 3.1 |
| 1 1 0 | 3.6591 | 24.31 | 4 | 165.2 | 5.3 |
| 1 1 −1 | 3.6586 | 24.31 | 4 | 87.4 | 1.5 |
| 2 0 −1 | 3.6428 | 24.42 | 2 | 339.9 | 11.1 |
| 2 0 0 | 3.6076 | 24.66 | 2 | 248.0 | 5.8 |
| 2 0 −2 | 3.6056 | 24.67 | 2 | 132.0 | 1.6 |
| 1 1 1 | 3.5873 | 24.80 | 4 | 167.6 | 5.2 |
| 1 1 −2 | 3.5860 | 24.81 | 4 | 233.3 | 10.1 |
| 0 1 4 | 3.5401 | 25.14 | 4 | 154.0 | 4.3 |
| 2 0 1 | 3.5060 | 25.38 | 2 | 163.0 | 2.4 |
| 2 0 −3 | 3.5024 | 25.41 | 2 | 372.2 | 12.2 |
| 1 1 2 | 3.4551 | 25.76 | 4 | 493.8 | 41.8 |
| 1 1 −3 | 3.4532 | 25.78 | 4 | 257.6 | 11.4 |
| 2 0 2 | 3.3538 | 26.56 | 2 | 131.3 | 1.4 |
| 2 0 −4 | 3.3491 | 26.59 | 2 | 366.8 | 10.8 |
| 1 1 3 | 3.2816 | 27.15 | 4 | 109.1 | 1.8 |
| 1 1 −4 | 3.2792 | 27.17 | 4 | 292.9 | 13.1 |
| 0 1 5 | 3.2709 | 27.24 | 4 | 200.9 | 6.2 |
| 0 0 8 | 3.2069 | 27.80 | 2 | 199.1 | 2.9 |
| 2 0 3 | 3.1702 | 28.13 | 2 | 409.8 | 12.0 |
| 2 0 −5 | 3.1649 | 28.17 | 2 | 316.1 | 7.1 |
| 1 1 4 | 3.0861 | 28.91 | 4 | 646.1 | 56.1 |
| 1 1 −5 | 3.0836 | 28.93 | 4 | 347.2 | 16.2 |
| 0 1 6 | 3.0126 | 29.63 | 4 | 235.8 | 7.1 |
| 2 0 −6 | 2.9676 | 30.09 | 2 | 690.5 | 29.4 |
| 1 1 5 | 2.8847 | 30.98 | 4 | 554.3 | 35.6 |
| 1 1 −6 | 2.8822 | 31.00 | 4 | 377.6 | 16.5 |
| 0 0 9 | 2.8506 | 31.36 | 2 | 302.2 | 5.2 |
| 2 0 5 | 2.7756 | 32.23 | 2 | 396.0 | 8.3 |
| 0 1 7 | 2.7742 | 32.24 | 4 | 231.8 | 5.7 |
| 2 0 −7 | 2.7703 | 32.29 | 2 | 290.0 | 4.5 |
| 2 1 −1 | 2.7646 | 32.36 | 4 | 270.1 | 7.7 |
| 2 1 0 | 2.7491 | 32.54 | 4 | 249.9 | 6.5 |
| 2 1 −2 | 2.7483 | 32.55 | 4 | 257.0 | 6.9 |
| 2 1 1 | 2.7034 | 33.11 | 4 | 197.8 | 3.9 |
| 2 1 −3 | 2.7018 | 33.13 | 4 | 209.3 | 4.4 |
| 1 1 6 | 2.6882 | 33.30 | 4 | 294.5 | 8.6 |
| 1 1 −7 | 2.6857 | 33.33 | 4 | 415.4 | 17.1 |
| 2 1 2 | 2.6317 | 34.04 | 4 | 153.1 | 2.2 |
| 2 1 −4 | 2.6295 | 34.07 | 4 | 158.3 | 2.4 |
| 2 0 6 | 2.5862 | 34.66 | 2 | 753.0 | 25.8 |
| 2 0 −8 | 2.5812 | 34.73 | 2 | 564.7 | 14.4 |
| 0 0 10 | 2.5655 | 34.95 | 2 | 440.5 | 8.7 |
| 0 1 8 | 2.5588 | 35.04 | 4 | 219.1 | 4.3 |
| 2 1 3 | 2.5401 | 35.31 | 4 | 132.8 | 1.5 |
| 2 1 −5 | 2.5375 | 35.34 | 4 | 122.9 | 1.3 |
| 1 1 7 | 2.5028 | 35.85 | 4 | 290.7 | 7.1 |
| 1 1 −8 | 2.5006 | 35.88 | 4 | 551.7 | 25.6 |
| 2 0 7 | 2.4094 | 37.29 | 2 | 280.7 | 3.0 |
| 2 0 −9 | 2.4047 | 37.37 | 2 | 417.3 | 6.7 |
| 0 1 9 | 2.3665 | 37.99 | 4 | 218.6 | 3.5 |
| 0 0 11 | 2.3323 | 38.57 | 2 | 220.8 | 1.8 |
| 1 1 8 | 2.3317 | 38.58 | 4 | 310.0 | 6.9 |
| 2 0 8 | 2.2470 | 40.10 | 2 | 509.2 | 8.5 |
| 2 0 −10 | 2.2428 | 40.17 | 2 | 337.9 | 3.7 |
| 0 1 10 | 2.1957 | 41.08 | 4 | 196.5 | 2.4 |
| 1 1 9 | 2.1757 | 41.47 | 4 | 241.6 | 3.6 |
| 1 1 −10 | 2.1738 | 41.51 | 4 | 527.0 | 16.9 |
| 0 0 12 | 2.1379 | 42.24 | 2 | 295.4 | 2.6 |
| 0 2 0 | 2.1228 | 42.55 | 2 | 1112.0 | 35.7 |
| 3 1 −1 | 2.1064 | 42.90 | 4 | 686.2 | 26.7 |
| 3 1 −2 | 2.1061 | 42.91 | 4 | 616.4 | 21.5 |
| 2 0 9 | 2.0994 | 43.05 | 2 | 379.9 | 4.1 |
| 3 1 0 | 2.0926 | 43.20 | 4 | 257.3 | 3.7 |
| 3 1 −3 | 2.0918 | 43.22 | 4 | 281.0 | 4.4 |
| 3 1 1 | 2.0656 | 43.79 | 4 | 256.1 | 3.5 |
| 3 1 −4 | 2.0643 | 43.82 | 4 | 304.8 | 5.0 |
| 0 2 3 | 2.0602 | 43.91 | 4 | 194.3 | 2.0 |
| 1 1 10 | 2.0344 | 44.50 | 4 | 196.5 | 2.0 |
| 1 1 −11 | 2.0327 | 44.54 | 4 | 300.3 | 4.7 |
| 0 0 13 | 1.9735 | 45.95 | 2 | 534.7 | 6.9 |
| 1 1 11 | 1.9068 | 47.65 | 4 | 225.2 | 2.3 |
| 1 1 −12 | 1.9053 | 47.69 | 4 | 181.8 | 1.5 |
| 2 2 −1 | 1.8341 | 49.67 | 4 | 296.4 | 3.6 |
| 0 0 14 | 1.8325 | 49.71 | 2 | 738.1 | 11.1 |
| 2 2 0 | 1.8296 | 49.80 | 4 | 210.1 | 1.8 |
| 2 2 −3 | 1.8154 | 50.21 | 4 | 319.1 | 4.0 |
| 4 0 0 | 1.8038 | 50.56 | 2 | 441.8 | 3.8 |
| 4 0 −4 | 1.8028 | 50.59 | 2 | 341.0 | 2.3 |
| 2 2 −4 | 1.7930 | 50.89 | 4 | 317.3 | 3.9 |
| 4 0 1 | 1.7821 | 51.22 | 2 | 337.8 | 2.2 |
| 4 0 −5 | 1.7807 | 51.26 | 2 | 300.2 | 1.7 |
| 2 2 3 | 1.7638 | 51.79 | 4 | 350.0 | 4.5 |
| 2 2 −5 | 1.7630 | 51.82 | 4 | 264.3 | 2.6 |
| 4 0 2 | 1.7530 | 52.13 | 2 | 436.6 | 3.5 |
| 4 0 −6 | 1.7512 | 52.19 | 2 | 345.2 | 2.2 |
| 2 2 −6 | 1.7266 | 52.99 | 4 | 584.8 | 12.0 |
| 4 0 3 | 1.7175 | 53.29 | 2 | 355.4 | 2.2 |
| 0 2 9 | 1.7025 | 53.80 | 4 | 259.9 | 2.3 |
| 2 2 5 | 1.6861 | 54.37 | 4 | 341.5 | 3.9 |
| 2 2 −7 | 1.6850 | 54.41 | 4 | 249.3 | 2.1 |
| 4 0 4 | 1.6769 | 54.69 | 2 | 410.1 | 2.7 |
| 3 1 8 | 1.6630 | 55.19 | 4 | 378.4 | 4.6 |
| 3 1 −11 | 1.6604 | 55.28 | 4 | 428.1 | 5.8 |
| 2 2 6 | 1.6408 | 56.00 | 4 | 660.0 | 13.5 |
| 2 2 −8 | 1.6396 | 56.04 | 4 | 499.3 | 7.7 |
| 2 0 −15 | 1.6358 | 56.19 | 2 | 479.3 | 3.5 |
| 0 2 10 | 1.6354 | 56.20 | 4 | 384.4 | 4.5 |
| 4 0 5 | 1.6323 | 56.32 | 2 | 437.1 | 2.9 |
| 4 0 −9 | 1.6298 | 56.41 | 2 | 642.4 | 6.3 |
| 3 1 9 | 1.5974 | 57.66 | 4 | 298.9 | 2.6 |
| 1 1 14 | 1.5942 | 57.79 | 4 | 448.7 | 5.8 |
| 2 2 7 | 1.5927 | 57.85 | 4 | 243.6 | 1.7 |
| 2 2 −9 | 1.5915 | 57.90 | 4 | 361.3 | 3.7 |
| 2 2 8 | 1.5430 | 59.90 | 4 | 442.6 | 5.2 |
| 2 2 −10 | 1.5418 | 59.95 | 4 | 294.1 | 2.3 |
| 3 1 10 | 1.5334 | 60.31 | 4 | 330.5 | 2.9 |
| 3 1 −13 | 1.5309 | 60.42 | 4 | 353.4 | 3.3 |
| 4 1 −9 | 1.5216 | 60.83 | 4 | 238.8 | 1.5 |
| 0 2 12 | 1.5063 | 61.51 | 4 | 263.0 | 1.7 |
| 2 2 9 | 1.4927 | 62.14 | 4 | 334.9 | 2.7 |
| 4 0 −12 | 1.4838 | 62.55 | 2 | 461.7 | 2.6 |
| 4 1 −10 | 1.4828 | 62.59 | 4 | 236.3 | 1.3 |
| 3 1 11 | 1.4717 | 63.12 | 4 | 573.7 | 7.8 |
| 3 1 −14 | 1.4693 | 63.24 | 4 | 514.2 | 6.2 |
| 0 2 13 | 1.4453 | 64.41 | 4 | 475.6 | 5.1 |
| 1 1 16 | 1.4320 | 65.08 | 4 | 352.1 | 2.7 |
| 1 1 −17 | 1.4311 | 65.13 | 4 | 335.8 | 2.5 |
| 3 1 12 | 1.4126 | 66.09 | 4 | 261.9 | 1.5 |
| 3 1 −15 | 1.4103 | 66.21 | 4 | 363.3 | 2.8 |
| 2 0 16 | 1.3952 | 67.02 | 2 | 392.9 | 1.6 |
| 2 0 −18 | 1.3933 | 67.13 | 2 | 474.6 | 2.3 |
| 0 2 14 | 1.3871 | 67.47 | 4 | 661.0 | 9.0 |
| 1 3 2 | 1.3767 | 68.04 | 4 | 381.2 | 2.9 |
| 4 2 0 | 1.3746 | 68.17 | 4 | 397.2 | 3.2 |
| 4 2 −4 | 1.3742 | 68.19 | 4 | 302.1 | 1.8 |
| 5 1 −5 | 1.3656 | 68.67 | 4 | 387.4 | 3.0 |
| 4 2 1 | 1.3649 | 68.72 | 4 | 305.4 | 1.8 |
| 4 2 −5 | 1.3643 | 68.75 | 4 | 273.7 | 1.5 |
| 1 1 17 | 1.3617 | 68.90 | 4 | 346.4 | 2.4 |
| 1 1 −18 | 1.3609 | 68.95 | 4 | 288.0 | 1.6 |
| 3 1 13 | 1.3563 | 69.21 | 4 | 433.6 | 3.7 |
| 3 1 −16 | 1.3541 | 69.34 | 4 | 383.1 | 2.8 |
| 4 2 2 | 1.3517 | 69.48 | 4 | 392.7 | 3.0 |
| 4 2 −6 | 1.3509 | 69.53 | 4 | 309.3 | 1.8 |
| 1 3 4 | 1.3498 | 69.59 | 4 | 490.3 | 4.6 |
| 1 3 −5 | 1.3496 | 69.60 | 4 | 267.6 | 1.4 |

### Limits

Texture, absorption, anomalous scattering and diffuse scattering are left out. The peaks' angles have no error bar, since PET-MAD's relaxed structure is too far from DFT's for their lines to be compared. No thermal factors or expansion could be calculated for S1, since too many of its interpolated phonons in PET-MAD are imaginary. Each ordering is periodic, so lines that come only from its order would be weaker, broader or absent in a disordered sample. Neutrons are strongly absorbed by natural Sm, and that absorption is left out. No neutron scattering length is tabulated for Po in pymatgen, so there is no neutron pattern.
